# Simulated properties of KSe5Br3N4O3, polymorph S20

The nominal charges in KSe5Br3N4O3 are K +1, Se +4, Br -1, N -3 and O -2. A structure search gave the polymorphs and their orderings their names. “The learned potential” is the interatomic potential of that search. These logs supplement a report on the compound, whose other calculations supply the inputs that aren't derived here.

S20, an ordered state, as relaxed in r²SCAN+rVV10 with no U, in fractional coordinates:
P1; a 9.812, b 12.998, c 14.735, α 113.8, β 100.2, γ 99.3
K 0.830 0.065 0.351
K 0.179 0.149 0.184
K 0.813 0.025 0.853
K 0.157 0.100 0.613
Se 0.201 0.920 0.736
Se 0.744 0.617 0.809
Se 0.839 0.179 0.146
Se 0.427 0.225 0.521
Se 0.522 0.014 0.013
Se 0.945 0.635 0.623
Se 0.966 0.627 0.782
Se 0.960 0.830 0.663
Se 0.230 0.432 0.498
Se 0.169 0.544 0.424
Se 0.289 0.886 0.177
Se 0.877 0.662 0.356
Se 0.811 0.126 0.639
Se 0.425 0.243 0.045
Se 0.501 0.984 0.461
Se 0.023 0.636 0.135
Se 0.078 0.729 0.317
Se 0.051 0.794 0.095
Se 0.061 0.310 0.988
Se 0.179 0.454 0.962
Br 0.267 0.856 0.563
Br 0.752 0.811 0.930
Br 0.022 0.348 0.530
Br 0.675 0.360 0.617
Br 0.106 0.425 0.239
Br 0.184 0.052 0.363
Br 0.397 0.768 0.054
Br 0.776 0.821 0.422
Br 0.819 0.316 0.938
Br 0.626 0.411 0.146
Br 0.146 0.377 0.780
Br 0.174 0.002 0.927
N 0.377 0.732 0.804
N 0.607 0.814 0.681
N 0.548 0.726 0.622
N 0.336 0.637 0.764
N 0.601 0.541 0.409
N 0.513 0.226 0.314
N 0.628 0.228 0.331
N 0.522 0.483 0.424
N 0.416 0.687 0.292
N 0.749 0.814 0.189
N 0.709 0.720 0.143
N 0.403 0.614 0.217
N 0.523 0.512 0.913
N 0.453 0.148 0.767
N 0.548 0.113 0.764
N 0.532 0.426 0.906
O 0.923 0.133 0.056
O 0.929 0.164 0.243
O 0.305 0.285 0.105
O 0.642 0.985 0.551
O 0.571 0.039 0.393
O 0.487 0.155 0.100
O 0.895 0.123 0.551
O 0.895 0.067 0.703
O 0.337 0.282 0.602
O 0.679 0.036 0.101
O 0.572 0.048 0.927
O 0.459 0.112 0.556
K has 7 or 8 Br/N/O at 2.62–3.72 Å (uncounted ones from 3.22); Se has 0 to 3 Br/O at 1.62–2.67 Å (uncounted ones from 2.01); N–N contacts of 1.10 Å; Se–Se contacts of 2.23–2.36 Å.
By those neighbours, the K polyhedra share corners and edges with one another and form chains; the Se polyhedra share corners with one another and form isolated groups. All the bonds between cations and anions together form isolated groups and sheets.

A calculation below may use another cell or other axes, or relax the structure again.

## Inelastic neutron scattering of polymorph S20

The phonons here are calculated in the learned interatomic potential that was used for the structure search.

A neutron that creates a phonon loses that phonon's energy, so the scattering at each momentum transfer Q maps the spectrum. For one mode of angular frequency ω and eigenvector e, the strength is |Σ b·exp(−Q·U·Q/2)·(Q·e)/√m|²·(n + 1)·ħ/(2ω). Σ runs over the primitive cell's N atoms, b is the natural element's coherent scattering length in pymatgen's table, U the atom's mean square displacement, m its mass and n the mode's occupation. The dynamical matrix is taken at Q with the atoms' positions in its phases, so e already holds the phase factor through which the atoms interfere. S(Q, E) is the sum of the strengths in an energy bin, averaged over the directions of Q, and divided by N and by the bin's width. Modes under 0.1 THz are left out.

### Polymorph S20

The phonons are the learned potential's, from a supercell of 1536 atoms. In each of 40 shells of Q, 0.25 1/Å thick, 100 vectors were drawn at random. The table gives S(Q, E) in thousandths of fm² per meV and atom, averaged over ranges of Q in 1/Å. Empty rows are skipped. Below the optical modes the scattering comes from few of the vectors, and is the least sure. Warming fills the low modes, but its thermal factor also weakens every one-phonon line, so the warm spectrum can lie under the cold one at high energies.

| Energy (meV) | 20 K, Q 0 to 2 | 20 K, Q 2 to 4 | 20 K, Q 4 to 6 | 20 K, Q 6 to 8 | 20 K, Q 8 to 10 | 300 K, Q 2 to 10 |
| --- | --- | --- | --- | --- | --- | --- |
| 0.0 to 2.6 | 103.1 | 651.5 | 1220.5 | 1653.8 | 1765.6 | 978.1 |
| 2.6 to 5.2 | 62.5 | 338.9 | 710.8 | 1017.8 | 1054.0 | 365.1 |
| 5.2 to 7.8 | 52.1 | 216.2 | 497.3 | 776.3 | 694.4 | 161.9 |
| 7.8 to 10.3 | 32.1 | 166.6 | 376.4 | 503.8 | 469.2 | 83.4 |
| 10.3 to 12.9 | 34.3 | 171.5 | 347.6 | 456.4 | 428.0 | 60.2 |
| 12.9 to 15.5 | 18.4 | 100.2 | 222.9 | 303.1 | 317.5 | 42.0 |
| 15.5 to 18.1 | 7.7 | 58.1 | 143.8 | 205.1 | 226.2 | 28.5 |
| 18.1 to 20.7 | 0.7 | 4.2 | 10.9 | 16.2 | 19.8 | 2.9 |
| 20.7 to 23.3 | 1.4 | 7.7 | 20.2 | 31.2 | 42.2 | 5.8 |
| 23.3 to 25.9 | 0.8 | 5.0 | 12.8 | 20.2 | 25.9 | 3.1 |
| 25.9 to 28.5 | 0.6 | 4.5 | 10.4 | 17.9 | 22.6 | 2.8 |
| 28.5 to 31.0 | 0.9 | 5.1 | 13.5 | 21.7 | 28.1 | 3.0 |
| 31.0 to 33.6 | 2.0 | 9.8 | 26.0 | 44.0 | 53.6 | 5.0 |
| 33.6 to 36.2 | 1.7 | 6.3 | 19.3 | 30.9 | 38.5 | 3.4 |
| 36.2 to 38.8 | 0.7 | 4.5 | 11.1 | 18.5 | 23.4 | 2.1 |
| 38.8 to 41.4 | 0.3 | 2.6 | 7.1 | 11.1 | 13.3 | 1.4 |
| 44.0 to 46.6 | 0.5 | 3.1 | 7.0 | 11.6 | 14.3 | 1.4 |
| 49.2 to 51.7 | 0.1 | 0.5 | 1.1 | 2.0 | 2.3 | 0.3 |
| 51.7 to 54.3 | 0.4 | 2.1 | 5.0 | 7.6 | 11.5 | 1.1 |
| 54.3 to 56.9 | 0.2 | 1.3 | 3.1 | 4.9 | 6.2 | 0.7 |
| 56.9 to 59.5 | 0.2 | 1.2 | 2.9 | 4.7 | 5.9 | 0.5 |
| 64.7 to 67.3 | 0.2 | 1.1 | 2.5 | 4.2 | 5.5 | 0.5 |
| 67.3 to 69.9 | 0.2 | 1.0 | 2.5 | 4.2 | 5.8 | 0.6 |
| 75.0 to 77.6 | 0.3 | 2.0 | 4.2 | 6.6 | 10.5 | 1.0 |
| 77.6 to 80.2 | 0.0 | 0.1 | 0.4 | 0.4 | 0.6 | 0.1 |
| 88.0 to 90.6 | 0.3 | 1.7 | 3.6 | 6.6 | 8.8 | 0.8 |
| 108.7 to 111.3 | 0.1 | 0.7 | 1.3 | 2.7 | 3.0 | 0.4 |
| 111.3 to 113.8 | 0.2 | 1.4 | 2.7 | 5.3 | 6.6 | 0.7 |
| 113.8 to 116.4 | 0.2 | 1.3 | 2.6 | 5.1 | 6.2 | 0.6 |
| 116.4 to 119.0 | 0.3 | 2.0 | 3.8 | 7.5 | 8.2 | 0.8 |
| 289.8 to 292.4 | 0.2 | 2.0 | 2.5 | 1.7 | 2.9 | 0.1 |
| 292.4 to 295.0 | 0.5 | 6.6 | 9.3 | 6.7 | 11.1 | 0.5 |

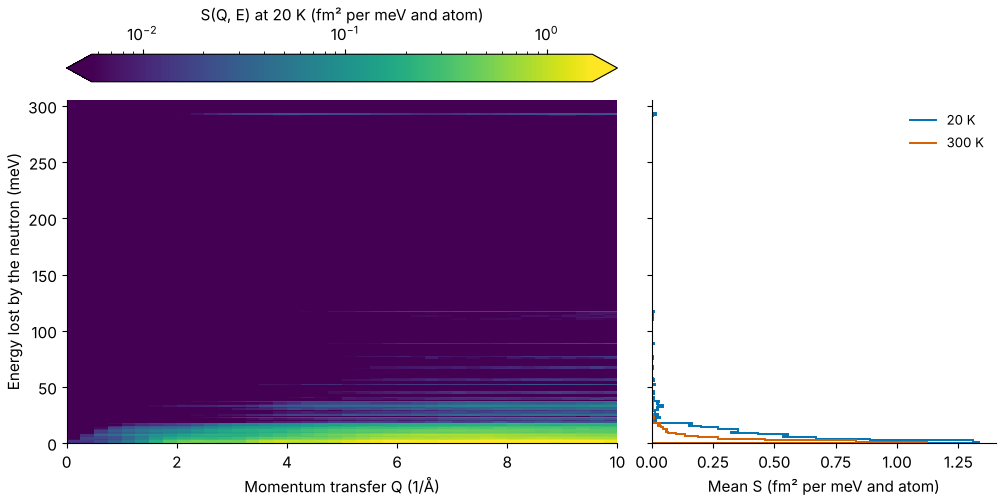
The coherent one-phonon scattering by a powder of S20 at 20 K (left, on a logarithmic scale), and its mean over Q from 2 to 10 1/Å at two temperatures (right). The speckle comes from sampling 100 vectors in each shell of Q.

These are the peaks of the mean spectrum at 20 K. A peak is a bin, 1.29 meV wide, that stands over three combined standard errors above the dip between it and any higher one. The search starts after the first bin that lies wholly above 0.1 THz, and at most the ten highest are listed. The spectrum is highest at 1.9 meV, with S = 1.3099 ±0.0104, but that bin doesn't pass this test, so the table omits it.

| Energy (meV) | THz | S (fm² per meV and atom) | Standard error of S over ten batches of directions |
| --- | --- | --- | --- |
| 7.1 | 1.72 | 0.5566 | ±0.0030 |
| 11.0 | 2.66 | 0.3512 | ±0.0012 |
| 22.6 | 5.47 | 0.0343 | ±0.0005 |
| 25.2 | 6.10 | 0.0268 | ±0.0007 |
| 30.4 | 7.35 | 0.0247 | ±0.0005 |
| 33.0 | 7.98 | 0.0453 | ±0.0006 |
| 36.9 | 8.92 | 0.0288 | ±0.0004 |
| 52.4 | 12.67 | 0.0130 | ±0.0001 |
| 117.1 | 28.31 | 0.0107 | ±0.0002 |
| 293.0 | 70.85 | 0.0168 | ±0.0002 |

### Limits

As a test, six supercells were drawn from the harmonic phonons' own distribution of displacements, with zero-point motion. This is the rms force that the harmonic constants miss in them, as a share of the whole, at the first of 100, 300 and 600 K where it passes 40%. The test's supercell is smaller than the phonons', and has harmonic constants of its own. A large share need not shift an element's mean frequency much.

| T (K) | All atoms of S20 | N | O | K | Se | Br |
| --- | --- | --- | --- | --- | --- | --- |
| 100 | 96% | 98% | 27% | 36% | 26% | 36% |

The bars cover the sampling alone. Incoherent scattering, absorption, scattering by several phonons and the modes' widths are left out, as is which Q and E an instrument can reach. For these phonons DFT's structure of S20 was relaxed afresh in the learned potential, which changed it by 0.6% in volume and up to 0.32 Å in an atom's place. The phonons are those of the result, which can differ from the search's structure too. With the force constants interpolated between the supercell's own wave vectors, S20 has imaginary modes down to 0.28i THz, which are left out of any sum that meets them. At q = (0, 0, 1/2) in the conventional cell's reciprocal axes, interpolation gives 0.28i THz, and a supercell that holds that wave vector gives 0.23 THz. So that mode is an artefact of the interpolation. In S20 96% of the rms force at 100 K isn't harmonic, so its values at that temperature and above are rough. No separate long-range electric term is added to the phonons, so the splitting of longitudinal from transverse optical modes is missing at Γ and rough near it.

## Local structure and the atoms' vibrations of polymorph S20

The phonons here are calculated in the learned interatomic potential that was used for the structure search.

Total scattering and X-ray absorption fine structure see distances between atoms, blurred by vibration. Neighbours tend to move together, so the blur is less than their separate motions would give. For two atoms joined by the unit vector d, the mean square relative displacement is σ² = d·U₁·d + d·U₂·d − 2⟨(d·u₁)(d·u₂)⟩, where U is an atom's own mean square displacement and the last term is summed over all the phonons with their phases.

### Polymorph S20

The phonons are the learned potential's, from a supercell of 1536 atoms and a mesh of 8×6×6 wave vectors. Distances are those of its static structure, with no thermal expansion.

#### Near contacts

Each row is a set of contacts that symmetry makes equal, in the first shell of its two elements. Two elements are listed if their shortest distance is within 1.25 times the larger of their nearest-neighbour distances. A shell ends at the widest gap in their distances that begins within 1.35 times the shortest. σ² is in Å². The last column is the share of the two atoms' separate motion at 300 K that their moving together removes.

| Pair | Length (Å) | In the primitive cell | σ² at 20 K | σ² at 100 K | σ² at 200 K | σ² at 300 K | σ² at 450 K | σ² at 600 K | Correlation |
| --- | --- | --- | --- | --- | --- | --- | --- | --- | --- |
| N–N | 1.097 | 1 | 0.0010 | 0.0010 | 0.0010 | 0.0010 | 0.0010 | 0.0010 | 100% |
| N–N | 1.097 | 1 | 0.0010 | 0.0010 | 0.0010 | 0.0010 | 0.0010 | 0.0010 | 100% |
| N–N | 1.098 | 1 | 0.0010 | 0.0010 | 0.0010 | 0.0010 | 0.0010 | 0.0010 | 100% |
| N–N | 1.098 | 1 | 0.0010 | 0.0010 | 0.0010 | 0.0010 | 0.0010 | 0.0010 | 100% |
| N–N | 1.098 | 1 | 0.0010 | 0.0010 | 0.0010 | 0.0010 | 0.0010 | 0.0010 | 100% |
| N–N | 1.098 | 1 | 0.0010 | 0.0010 | 0.0010 | 0.0010 | 0.0010 | 0.0010 | 100% |
| N–N | 1.099 | 1 | 0.0010 | 0.0010 | 0.0010 | 0.0010 | 0.0010 | 0.0010 | 100% |
| N–N | 1.099 | 1 | 0.0010 | 0.0010 | 0.0010 | 0.0010 | 0.0010 | 0.0010 | 100% |
| K–N | 2.971 | 1 | 0.0097 | 0.0165 | 0.0292 | 0.0427 | 0.0632 | 0.0839 | 72% |
| K–N | 3.036 | 1 | 0.0125 | 0.0254 | 0.0470 | 0.0693 | 0.1032 | 0.1371 | 81% |
| K–N | 3.170 | 1 | 0.0169 | 0.0350 | 0.0650 | 0.0961 | 0.1432 | 0.1904 | 44% |
| K–N | 3.220 | 1 | 0.0175 | 0.0439 | 0.0838 | 0.1245 | 0.1859 | 0.2474 | 35% |
| K–N | 3.262 | 1 | 0.0205 | 0.0509 | 0.0971 | 0.1443 | 0.2155 | 0.2869 | 33% |
| K–N | 3.580 | 1 | 0.0336 | 0.1193 | 0.2343 | 0.3502 | 0.5244 | 0.6988 | −10% |
| K–O | 2.605 | 1 | 0.0054 | 0.0066 | 0.0098 | 0.0135 | 0.0193 | 0.0253 | 84% |
| K–O | 2.637 | 1 | 0.0059 | 0.0076 | 0.0118 | 0.0165 | 0.0239 | 0.0315 | 86% |
| K–O | 2.656 | 1 | 0.0061 | 0.0078 | 0.0119 | 0.0166 | 0.0241 | 0.0317 | 82% |
| K–O | 2.667 | 1 | 0.0066 | 0.0080 | 0.0119 | 0.0164 | 0.0237 | 0.0312 | 87% |
| K–O | 2.674 | 1 | 0.0064 | 0.0083 | 0.0129 | 0.0182 | 0.0264 | 0.0347 | 78% |
| K–O | 2.730 | 1 | 0.0071 | 0.0102 | 0.0167 | 0.0239 | 0.0349 | 0.0461 | 70% |
| K–O | 2.736 | 1 | 0.0077 | 0.0102 | 0.0161 | 0.0228 | 0.0333 | 0.0439 | 77% |
| K–O | 2.744 | 1 | 0.0077 | 0.0112 | 0.0183 | 0.0261 | 0.0383 | 0.0506 | 81% |
| K–O | 2.794 | 1 | 0.0085 | 0.0130 | 0.0217 | 0.0312 | 0.0459 | 0.0607 | 82% |
| K–O | 2.803 | 1 | 0.0087 | 0.0127 | 0.0211 | 0.0303 | 0.0446 | 0.0590 | 71% |
| K–O | 2.810 | 1 | 0.0089 | 0.0140 | 0.0241 | 0.0348 | 0.0513 | 0.0680 | 71% |
| Se–O | 1.612 | 1 | 0.0013 | 0.0013 | 0.0014 | 0.0014 | 0.0015 | 0.0017 | 98% |
| Se–O | 1.614 | 1 | 0.0014 | 0.0014 | 0.0014 | 0.0014 | 0.0015 | 0.0017 | 98% |
| Se–O | 1.620 | 1 | 0.0014 | 0.0014 | 0.0014 | 0.0014 | 0.0015 | 0.0017 | 99% |
| Se–O | 1.623 | 1 | 0.0014 | 0.0014 | 0.0014 | 0.0014 | 0.0016 | 0.0018 | 98% |
| Se–O | 1.631 | 1 | 0.0014 | 0.0014 | 0.0014 | 0.0014 | 0.0016 | 0.0018 | 98% |
| Se–O | 1.634 | 1 | 0.0014 | 0.0014 | 0.0014 | 0.0015 | 0.0016 | 0.0018 | 98% |
| Se–O | 1.635 | 1 | 0.0014 | 0.0014 | 0.0014 | 0.0015 | 0.0016 | 0.0018 | 98% |
| Se–O | 1.640 | 1 | 0.0014 | 0.0014 | 0.0015 | 0.0015 | 0.0017 | 0.0019 | 98% |
| Se–O | 1.715 | 1 | 0.0019 | 0.0019 | 0.0019 | 0.0021 | 0.0025 | 0.0030 | 98% |
| Se–O | 1.723 | 1 | 0.0019 | 0.0019 | 0.0020 | 0.0021 | 0.0025 | 0.0030 | 98% |
| Se–O | 1.778 | 1 | 0.0021 | 0.0021 | 0.0022 | 0.0025 | 0.0031 | 0.0037 | 97% |
| Se–O | 1.780 | 1 | 0.0021 | 0.0021 | 0.0023 | 0.0025 | 0.0031 | 0.0037 | 98% |
| Se–O | 1.843 | 1 | 0.0024 | 0.0025 | 0.0028 | 0.0032 | 0.0041 | 0.0052 | 96% |
| Se–O | 1.857 | 1 | 0.0025 | 0.0026 | 0.0029 | 0.0034 | 0.0044 | 0.0055 | 97% |
| Se–O | 1.970 | 1 | 0.0033 | 0.0035 | 0.0042 | 0.0053 | 0.0072 | 0.0093 | 96% |
| Se–O | 1.993 | 1 | 0.0035 | 0.0038 | 0.0047 | 0.0061 | 0.0083 | 0.0108 | 95% |
| Se–Br | 2.333 | 1 | 0.0015 | 0.0016 | 0.0020 | 0.0027 | 0.0037 | 0.0048 | 98% |
| Se–Br | 2.341 | 1 | 0.0015 | 0.0016 | 0.0021 | 0.0027 | 0.0038 | 0.0050 | 98% |
| Se–Br | 2.349 | 1 | 0.0016 | 0.0017 | 0.0021 | 0.0028 | 0.0040 | 0.0052 | 97% |
| Se–Br | 2.350 | 1 | 0.0016 | 0.0017 | 0.0021 | 0.0028 | 0.0040 | 0.0051 | 97% |
| Se–Br | 2.362 | 1 | 0.0016 | 0.0017 | 0.0023 | 0.0030 | 0.0043 | 0.0055 | 98% |
| Se–Br | 2.364 | 1 | 0.0017 | 0.0018 | 0.0024 | 0.0031 | 0.0044 | 0.0058 | 98% |
| Se–Br | 2.365 | 1 | 0.0016 | 0.0017 | 0.0023 | 0.0030 | 0.0043 | 0.0056 | 97% |
| Se–Br | 2.375 | 1 | 0.0017 | 0.0018 | 0.0025 | 0.0033 | 0.0047 | 0.0062 | 98% |
| Se–Br | 2.461 | 1 | 0.0021 | 0.0025 | 0.0038 | 0.0053 | 0.0076 | 0.0100 | 96% |
| Se–Br | 2.536 | 1 | 0.0027 | 0.0036 | 0.0059 | 0.0084 | 0.0123 | 0.0163 | 91% |
| Se–Br | 2.667 | 1 | 0.0033 | 0.0050 | 0.0087 | 0.0126 | 0.0186 | 0.0247 | 87% |
| Se–Br | 2.916 | 1 | 0.0040 | 0.0073 | 0.0131 | 0.0193 | 0.0286 | 0.0381 | 86% |

Where a shell is narrow, a measurement sees its thermal σ² and the static variance of its lengths added together. By kind, and split at any gap of over 0.2 Å, these are:

| Pair | Contacts in the primitive cell | Mean length (Å) | Static variance (Å²) | Thermal σ² at 20 K (Å²) | At 300 K | Range of lengths (Å) | Range of σ² at 300 K |
| --- | --- | --- | --- | --- | --- | --- | --- |
| N–N | 8 | 1.098 | 0.0000 | 0.0010 | 0.0010 | 1.097 to 1.099 | 0.0010 to 0.0010 |
| K–N from 2.97 Å | 5 | 3.132 | 0.0122 | 0.0154 | 0.0954 | 2.971 to 3.262 | 0.0427 to 0.1443 |
| K–N from 3.58 Å | 1 | 3.580 | 0.0000 | 0.0336 | 0.3502 | 3.580 to 3.580 | 0.3502 to 0.3502 |
| K–O | 11 | 2.714 | 0.0046 | 0.0072 | 0.0228 | 2.605 to 2.810 | 0.0135 to 0.0348 |
| Se–O | 16 | 1.729 | 0.0155 | 0.0019 | 0.0024 | 1.612 to 1.993 | 0.0014 to 0.0061 |
| Se–Br from 2.33 Å | 11 | 2.409 | 0.0100 | 0.0019 | 0.0045 | 2.333 to 2.667 | 0.0027 to 0.0126 |
| Se–Br from 2.92 Å | 1 | 2.916 | 0.0000 | 0.0040 | 0.0193 | 2.916 to 2.916 | 0.0193 to 0.0193 |

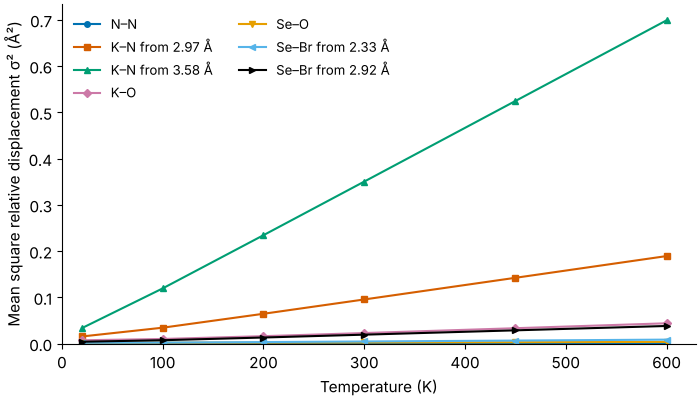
The mean σ² of each kind of near contact in S20. A stiff bond has a small value that rises slowly.

#### Pair distribution

Every pair within 13.5 Å adds a Gaussian of variance σ² at its distance. With ρᵢⱼ(r) the pairs of two elements per Å and per atom, each counted from both of its atoms, ρ the atoms per Å³ and w an element's weight, G(r) = Σ wᵢ·wⱼ·ρᵢⱼ(r)/(⟨w⟩²·r) − 4πr·ρ. Here ρ = 1/25.688. For X-rays w is taken as the atomic number, and for neutrons it is the natural element's scattering length in pymatgen's table. At 300 K, in 1/Å²:

| r (Å) | X-rays | neutrons |
| --- | --- | --- |
| 1.20 | −0.58 | −0.55 |
| 1.30 | −0.63 | −0.62 |
| 1.40 | −0.68 | −0.66 |
| 1.50 | −0.72 | −0.70 |
| 1.60 | −0.02 | 0.33 |
| 1.70 | −0.45 | −0.27 |
| 1.80 | −0.59 | −0.43 |
| 1.90 | −0.77 | −0.66 |
| 2.00 | −0.87 | −0.79 |
| 2.10 | −0.98 | −0.93 |
| 2.20 | −0.46 | −0.73 |
| 2.30 | 2.28 | 0.45 |
| 2.40 | 1.06 | −0.12 |
| 2.50 | −0.70 | −0.71 |
| 2.60 | −0.80 | −0.47 |
| 2.70 | −0.87 | −0.44 |
| 2.80 | −0.94 | −0.56 |
| 2.90 | −0.92 | −0.54 |
| 3.00 | −0.72 | −0.35 |
| 3.10 | −0.30 | −0.02 |
| 3.20 | 0.01 | 0.23 |
| 3.30 | 0.15 | 0.34 |
| 3.40 | 0.44 | 0.49 |
| 3.50 | 1.01 | 0.74 |
| 3.60 | 1.52 | 0.96 |
| 3.70 | 1.39 | 0.90 |
| 3.80 | 0.83 | 0.64 |
| 3.90 | 0.40 | 0.42 |
| 4.00 | 0.18 | 0.30 |
| 4.10 | 0.05 | 0.25 |
| 4.20 | 0.00 | 0.23 |
| 4.30 | −0.04 | 0.18 |
| 4.40 | −0.13 | 0.07 |
| 4.50 | −0.23 | −0.04 |
| 4.60 | −0.33 | −0.13 |
| 4.70 | −0.40 | −0.19 |
| 4.80 | −0.41 | −0.22 |
| 4.90 | −0.38 | −0.22 |
| 5.00 | −0.32 | −0.19 |
| 5.10 | −0.23 | −0.13 |
| 5.20 | −0.14 | −0.08 |
| 5.30 | −0.12 | −0.07 |
| 5.40 | −0.10 | −0.08 |
| 5.50 | −0.06 | −0.09 |
| 5.60 | −0.03 | −0.10 |
| 5.70 | −0.02 | −0.13 |
| 5.80 | −0.03 | −0.15 |
| 5.90 | −0.05 | −0.17 |
| 6.00 | −0.06 | −0.17 |
| 6.10 | −0.06 | −0.15 |
| 6.20 | −0.05 | −0.12 |
| 6.30 | −0.01 | −0.06 |
| 6.40 | 0.04 | 0.00 |
| 6.50 | 0.10 | 0.06 |
| 6.60 | 0.13 | 0.11 |
| 6.70 | 0.14 | 0.15 |
| 6.80 | 0.12 | 0.17 |
| 6.90 | 0.08 | 0.18 |
| 7.00 | 0.04 | 0.18 |
| 7.10 | 0.02 | 0.19 |
| 7.20 | 0.02 | 0.20 |
| 7.30 | 0.05 | 0.20 |
| 7.40 | 0.10 | 0.20 |
| 7.50 | 0.14 | 0.19 |
| 7.60 | 0.17 | 0.17 |
| 7.70 | 0.18 | 0.13 |
| 7.80 | 0.18 | 0.09 |
| 7.90 | 0.15 | 0.04 |
| 8.00 | 0.11 | −0.01 |

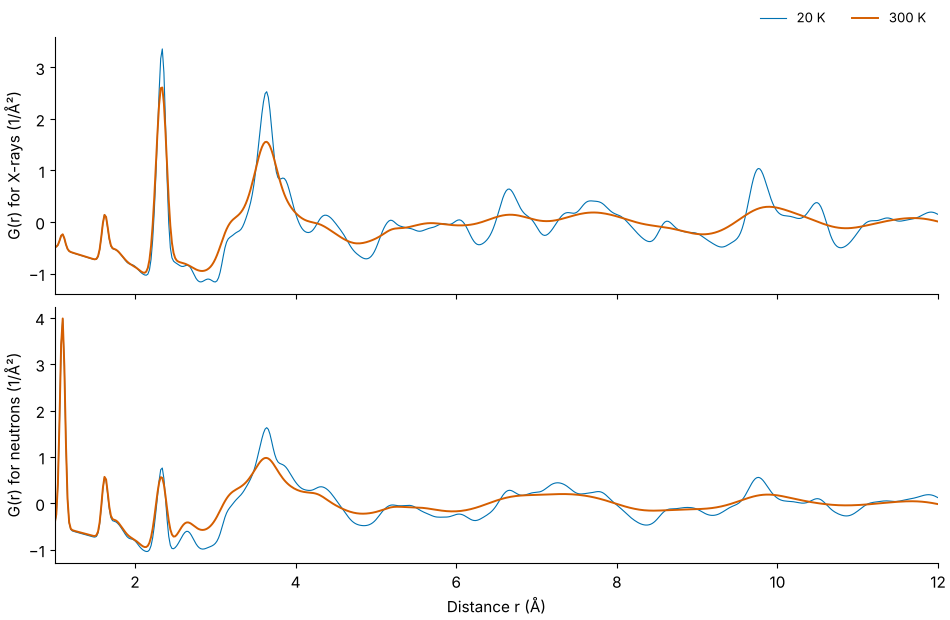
The reduced pair distribution function of S20 at 20 and 300 K, weighted for X-rays and for neutrons. The peaks' widths come from harmonic vibration alone, with no instrument's blur.

#### Kinetic energies and isotopes

An atom's kinetic energy K is half of its share of every mode's energy, and its mean force constant is its mass times its mean square angular frequency. K exceeds the classical 3kT/2 by an amount that, when hot, goes as the force constant over the mass, so among one element's sites the stiffest draws the heavy isotopes most. Modes too soft to count elsewhere are given their classical energy here. For a nominal isotope one unit heavier than the element's mean mass m, whether or not it has one, ln β = (K/kT − 3/2)/(m + 1), to first order in the mass. For the first site below at 300 K that is (69.238/25.852 − 1.5)/(14.01 + 1) = 78.51×10⁻³. Between two phases at equilibrium the difference of their 1000 ln β is the vibrational part of the fractionation, per thousand. In the heaviest elements the nucleus's size matters more.

| Element | Atoms | Nearest neighbour (Å) | K at 20 K (meV) | K at 300 K | K at 600 K | Force constant (N/m) | 1000 ln β at 300 K | At 600 K |
| --- | --- | --- | --- | --- | --- | --- | --- | --- |
| N | 1 | 1.099 | 42.486 | 69.238 | 101.615 | 769 | 78.51 | 31.01 |
| N | 1 | 1.097 | 43.790 | 69.604 | 101.889 | 778 | 79.46 | 31.36 |
| N | 1 | 1.097 | 41.959 | 69.276 | 101.688 | 773 | 78.61 | 31.10 |
| N | 1 | 1.099 | 41.276 | 69.072 | 101.522 | 766 | 78.08 | 30.89 |
| N | 1 | 1.098 | 41.848 | 69.238 | 101.659 | 771 | 78.51 | 31.06 |
| N | 1 | 1.097 | 44.847 | 69.787 | 101.969 | 780 | 79.93 | 31.46 |
| N | 1 | 1.097 | 43.370 | 69.503 | 101.822 | 777 | 79.20 | 31.27 |
| N | 1 | 1.098 | 42.422 | 69.307 | 101.689 | 772 | 78.69 | 31.10 |
| N | 1 | 1.099 | 41.723 | 69.147 | 101.562 | 767 | 78.28 | 30.94 |
| N | 1 | 1.098 | 44.491 | 69.697 | 101.917 | 778 | 79.70 | 31.40 |
| N | 1 | 1.098 | 43.546 | 69.439 | 101.743 | 773 | 79.03 | 31.17 |
| N | 1 | 1.099 | 41.348 | 69.073 | 101.523 | 766 | 78.09 | 30.89 |
| N | 1 | 1.098 | 42.881 | 69.343 | 101.696 | 772 | 78.78 | 31.11 |
| N | 1 | 1.098 | 43.912 | 69.545 | 101.818 | 775 | 79.30 | 31.27 |
| N | 1 | 1.098 | 45.160 | 69.828 | 101.978 | 779 | 80.03 | 31.47 |
| N | 1 | 1.098 | 42.486 | 69.313 | 101.688 | 772 | 78.71 | 31.10 |
| O | 1 | 1.640 | 37.851 | 54.986 | 86.898 | 252 | 36.88 | 10.63 |
| O | 1 | 1.631 | 38.879 | 55.786 | 87.426 | 267 | 38.70 | 11.23 |
| O | 1 | 1.614 | 39.036 | 55.884 | 87.561 | 272 | 38.93 | 11.38 |
| O | 1 | 1.715 | 37.646 | 52.752 | 85.212 | 201 | 31.80 | 8.71 |
| O | 1 | 1.623 | 37.770 | 55.496 | 87.319 | 265 | 38.04 | 11.11 |
| O | 1 | 1.780 | 38.746 | 53.247 | 85.424 | 206 | 32.93 | 8.95 |
| O | 1 | 1.635 | 38.541 | 55.502 | 87.235 | 261 | 38.06 | 11.01 |
| O | 1 | 1.634 | 37.400 | 54.986 | 86.955 | 254 | 36.88 | 10.69 |
| O | 1 | 1.612 | 39.291 | 56.013 | 87.646 | 274 | 39.22 | 11.48 |
| O | 1 | 1.723 | 37.971 | 52.976 | 85.331 | 204 | 32.31 | 8.85 |
| O | 1 | 1.620 | 37.627 | 55.626 | 87.423 | 268 | 38.34 | 11.23 |
| O | 1 | 1.778 | 39.264 | 53.656 | 85.671 | 213 | 33.86 | 9.23 |
| K | 1 | 2.605 | 10.455 | 39.892 | 78.118 | 35 | 1.07 | 0.27 |
| K | 1 | 2.736 | 9.540 | 39.685 | 78.012 | 28 | 0.87 | 0.22 |
| K | 1 | 2.656 | 10.466 | 39.873 | 78.108 | 34 | 1.06 | 0.27 |
| K | 1 | 2.667 | 9.255 | 39.654 | 77.997 | 27 | 0.84 | 0.21 |
| Se | 1 | 2.311 | 12.357 | 40.524 | 78.442 | 112 | 0.84 | 0.21 |
| Se | 1 | 2.284 | 12.313 | 40.835 | 78.605 | 132 | 1.00 | 0.25 |
| Se | 1 | 1.631 | 21.248 | 46.305 | 81.850 | 569 | 3.64 | 1.04 |
| Se | 1 | 1.612 | 19.635 | 44.745 | 80.905 | 441 | 2.89 | 0.81 |
| Se | 1 | 1.620 | 22.128 | 46.086 | 81.639 | 536 | 3.53 | 0.99 |
| Se | 1 | 2.321 | 12.972 | 40.848 | 78.609 | 133 | 1.00 | 0.25 |
| Se | 1 | 2.284 | 12.848 | 40.880 | 78.626 | 135 | 1.02 | 0.26 |
| Se | 1 | 2.311 | 14.038 | 41.085 | 78.731 | 148 | 1.12 | 0.28 |
| Se | 1 | 2.249 | 13.306 | 41.072 | 78.727 | 148 | 1.11 | 0.28 |
| Se | 1 | 2.249 | 13.148 | 40.962 | 78.669 | 140 | 1.06 | 0.27 |
| Se | 1 | 2.299 | 12.916 | 40.846 | 78.609 | 133 | 1.00 | 0.25 |
| Se | 1 | 2.295 | 12.937 | 40.981 | 78.680 | 142 | 1.07 | 0.27 |
| Se | 1 | 1.634 | 21.065 | 46.242 | 81.821 | 565 | 3.61 | 1.03 |
| Se | 1 | 1.614 | 20.004 | 44.921 | 80.990 | 451 | 2.97 | 0.83 |
| Se | 1 | 1.623 | 22.359 | 46.191 | 81.695 | 543 | 3.59 | 1.00 |
| Se | 1 | 2.338 | 12.944 | 40.836 | 78.603 | 132 | 1.00 | 0.25 |
| Se | 1 | 2.295 | 13.651 | 41.003 | 78.689 | 143 | 1.08 | 0.27 |
| Se | 1 | 2.299 | 13.383 | 40.955 | 78.664 | 140 | 1.05 | 0.27 |
| Se | 1 | 2.260 | 13.772 | 41.087 | 78.733 | 148 | 1.12 | 0.28 |
| Se | 1 | 2.260 | 12.920 | 40.989 | 78.684 | 142 | 1.07 | 0.27 |
| Br | 1 | 2.536 | 8.398 | 39.557 | 77.948 | 50 | 0.37 | 0.09 |
| Br | 1 | 2.362 | 8.894 | 39.885 | 78.118 | 72 | 0.53 | 0.13 |
| Br | 1 | 2.341 | 8.799 | 39.922 | 78.138 | 74 | 0.55 | 0.14 |
| Br | 1 | 2.461 | 7.853 | 39.581 | 77.962 | 52 | 0.38 | 0.10 |
| Br | 1 | 2.365 | 8.902 | 39.894 | 78.123 | 72 | 0.53 | 0.14 |
| Br | 1 | 2.916 | 7.116 | 39.273 | 77.805 | 32 | 0.24 | 0.06 |
| Br | 1 | 2.364 | 8.738 | 39.873 | 78.112 | 71 | 0.52 | 0.13 |
| Br | 1 | 2.333 | 9.310 | 40.035 | 78.196 | 82 | 0.60 | 0.15 |
| Br | 1 | 2.350 | 8.808 | 39.937 | 78.146 | 75 | 0.55 | 0.14 |
| Br | 1 | 2.375 | 8.530 | 39.823 | 78.087 | 68 | 0.50 | 0.13 |
| Br | 1 | 2.349 | 8.393 | 39.868 | 78.110 | 71 | 0.52 | 0.13 |
| Br | 1 | 2.667 | 7.536 | 39.400 | 77.869 | 40 | 0.30 | 0.07 |

### Limits

As a test, six supercells were drawn from the harmonic phonons' own distribution of displacements, with zero-point motion. This is the rms force that the harmonic constants miss in them, as a share of the whole, at the first of 100, 300 and 600 K where it passes 40%. The test's supercell is smaller than the phonons', and has harmonic constants of its own. A large share need not shift an element's mean frequency much.

| T (K) | All atoms of S20 | N | O | K | Se | Br |
| --- | --- | --- | --- | --- | --- | --- |
| 100 | 96% | 98% | 27% | 36% | 26% | 36% |

The motion is harmonic, so the peaks are symmetric. These values have no error bar of their own. For these phonons DFT's structure of S20 was relaxed afresh in the learned potential, which changed it by 0.6% in volume and up to 0.32 Å in an atom's place. The phonons are those of the result, which can differ from the search's structure too. With the force constants interpolated between the supercell's own wave vectors, S20 has imaginary modes down to 0.28i THz, which are left out of any sum that meets them. At q = (0, 0, 1/2) in the conventional cell's reciprocal axes, interpolation gives 0.28i THz, and a supercell that holds that wave vector gives 0.23 THz. So that mode is an artefact of the interpolation. In S20 96% of the rms force at 100 K isn't harmonic, so its values at that temperature and above are rough. No separate long-range electric term is added to the phonons, so the splitting of longitudinal from transverse optical modes is missing at Γ and rough near it. The K–N shell has no clear end, as the next distance after 3.580 Å is 3.944 Å.
